# Simulated properties of Hg2Ge3Ru3Pb4F44, polymorph S122

The nominal charges in Hg2Ge3Ru3Pb4F44 are Hg +2, Ge +4, Ru +4, Pb +4 and F -1. A structure search gave the polymorphs and their orderings their names. “The learned potential” is the interatomic potential of that search. Our DFT code, like VASP, is a plane-wave DFT code. r²SCAN+EpsX is a hybrid whose share of exact exchange is set by the crystal's calculated ε∞. These logs supplement a report on the compound, whose other calculations supply the inputs that aren't derived here.

S122, an ordered state, as relaxed in r²SCAN+rVV10 with no U, in fractional coordinates:
P1; a 7.588, b 8.415, c 13.197, α 92.5, β 97.9, γ 99.9
Hg 0.438 0.806 0.953
Hg 0.754 0.767 0.514
Ge 0.439 0.602 0.729
Ge 0.788 0.223 0.601
Ge 0.287 0.666 0.201
Ru 0.030 0.980 0.780
Ru 0.750 0.485 0.939
Ru 0.881 0.025 0.264
Pb 0.337 0.189 0.019
Pb 0.268 0.185 0.535
Pb 0.594 0.354 0.319
Pb 0.211 0.678 0.483
F 0.501 0.393 0.954
F 0.874 0.133 0.722
F 0.941 0.198 0.188
F 0.519 0.806 0.778
F 0.271 0.453 0.470
F 0.196 0.045 0.688
F 0.164 0.164 0.872
F 0.777 0.401 0.666
F 0.183 0.841 0.836
F 0.974 0.584 0.919
F 0.368 0.394 0.690
F 0.566 0.127 0.617
F 0.777 0.294 0.878
F 0.699 0.683 0.992
F 0.240 0.660 0.651
F 0.875 0.930 0.872
F 0.326 0.573 0.839
F 0.017 0.298 0.583
F 0.552 0.631 0.620
F 0.653 0.553 0.804
F 0.904 0.809 0.682
F 0.814 0.039 0.531
F 0.943 0.584 0.487
F 0.355 0.484 0.238
F 0.171 0.334 0.056
F 0.734 0.916 0.150
F 0.821 0.421 0.065
F 0.820 0.463 0.277
F 0.582 0.569 0.403
F 0.526 0.077 0.956
F 0.694 0.295 0.478
F 0.451 0.831 0.481
F 0.813 0.848 0.343
F 0.084 0.660 0.127
F 0.166 0.657 0.316
F 0.113 0.891 0.497
F 0.679 0.114 0.303
F 0.370 0.215 0.351
F 0.018 0.145 0.381
F 0.405 0.655 0.092
F 0.257 0.951 0.053
F 0.080 0.943 0.237
F 0.517 0.261 0.158
F 0.427 0.837 0.256
Hg has 7 F at 2.26–2.47 Å; Ge has 5 or 6 F at 1.70–1.90 Å; Ru has 6 F at 1.80–2.00 Å; Pb has 6 or 8 F at 1.96–2.66 Å (uncounted ones from 2.42).
By those neighbours, no two Hg share an anion; no two Ge share an anion; no two Ru share an anion; the Pb polyhedra share corners with one another and form chains. All the bonds between cations and anions together form a three-dimensional network.

A calculation below may use another cell or other axes, or relax the structure again.

## Magnetism of Hg2Ge3Ru3Pb4F44, polymorph S122

These runs look for the magnetic ground state. They fix a Hubbard U, try several fillings of the open shells, and go on to compare spin orders where there are any to compare.

Starting structure, polymorph S122, as r²SCAN+rVV10 relaxed it
atoms  volume (Å³ an atom)
56     14.645

Our DFT code, linear response in r²SCAN+U, polymorph S122, in a first state, with U in = Ru 4.0 eV, cell repeated 1×1×1
Crystal: 56 atoms, lattice volume = 820.137 Å³
Ru (atom 47 and its equivalents): n₀ = 5.5574, χ₀ = -0.3586 eV⁻¹, χ = -0.1481 eV⁻¹, U = 3.965 eV
Ru (atom 48 and its equivalents): n₀ = 5.5077, χ₀ = -0.3552 eV⁻¹, χ = -0.1591 eV⁻¹, U = 3.469 eV
Ru (atom 49 and its equivalents): n₀ = 5.4890, χ₀ = -0.3448 eV⁻¹, χ = -0.1590 eV⁻¹, U = 3.388 eV

Our DFT code, linear response in r²SCAN+U, polymorph S122, in the lowest state of the search below, with U in = Ru 3.61 eV, cell repeated 1×1×1
Crystal: 56 atoms, lattice volume = 820.137 Å³
Ru (atom 47 and its equivalents): n₀ = 5.7621, χ₀ = -0.2705 eV⁻¹, χ = -0.1410 eV⁻¹, U = 3.394 eV
Ru (atom 48 and its equivalents): n₀ = 5.5170, χ₀ = -0.3565 eV⁻¹, χ = -0.1598 eV⁻¹, U = 3.453 eV
Ru (atom 49 and its equivalents): n₀ = 5.4982, χ₀ = -0.3473 eV⁻¹, χ = -0.1598 eV⁻¹, U = 3.379 eV

U by element, polymorph S122. The U used comes from the state before the last search, as the mean over that element's sites, and the last column is how far it moves when recalculated in that search's lowest state
element  U used (eV)  from             change (eV)
Ru       3.61         linear response  -0.2

Occupation-matrix control in r²SCAN+U, polymorph S122, Ru with 4 electrons on one of the cell's three Ru ions, over which the whole cell's energy is shared, while the others start as they last ended: 9 of 9 starts converged (the shell has 5 high-spin fillings), and the lowest 9 are listed
start                     above lowest (eV an ion)  gap (eV)  moments (μB)
↑ z2 xz yz xy, ↓ none     0.0000                    1.28      F |m| 0.00 to 0.17 Ru |m| 1.14 to 1.63
↑ xz yz xy, ↓ xy          0.0000                    1.28      F |m| 0.00 to 0.17 Ru |m| 1.14 to 1.63
↑ xz yz, ↓ xz yz          0.3787                    1.55      F |m| 0.00 to 0.17 Ru |m| 0.00 to 1.63
↑ xz yz xy, ↓ yz          0.5139                    0.43      F |m| 0.00 to 0.17 Ru |m| 1.14 to 1.63
↑ z2 yz x2-y2 xy, ↓ none  1.0954                    0.16      F |m| 0.00 to 0.16 Ru |m| 1.58 to 2.16
↑ z2 xz yz x2-y2, ↓ none  1.0954                    0.16      F |m| 0.00 to 0.16 Ru |m| 1.58 to 2.16
↑ z2 xz x2-y2 xy, ↓ none  1.0954                    0.16      F |m| 0.00 to 0.16 Ru |m| 1.58 to 2.16
↑ xz yz x2-y2 xy, ↓ none  1.0955                    0.16      F |m| 0.00 to 0.16 Ru |m| 1.58 to 2.16
↑ yz xy, ↓ yz xy          1.4542                    0.90      F |m| 0.00 to 0.17 Ru |m| 0.00 to 1.63

Occupation-matrix control in r²SCAN+U, polymorph S122, Ru with 3 electrons on two of the cell's three Ru ions, over which the whole cell's energy is shared, while the others start as they last ended: 12 of 12 starts converged, and the lowest 11 end within 1 meV an ion of each other
above lowest (eV an ion)  gap (eV)  moments (μB)
0.0000                    0.16      F |m| 0.00 to 0.16 Ru |m| 1.58 to 2.16

Our DFT code, U-ramping in r²SCAN+U, polymorph S122 (some columns)
ramp step   1: up U = 0.0000 eV  F+E_penalty+E_count = -141541.17797489 eV  (n_scf = 25, accepted)
ramp step   2: up U = 0.2500 eV  F+E_penalty+E_count = -141540.56656449 eV  (n_scf = 13, accepted)
ramp step   3: up U = 0.5000 eV  F+E_penalty+E_count = -141539.95825752 eV  (n_scf = 13, accepted)
ramp step   4: up U = 1.0000 eV  F+E_penalty+E_count = -141538.75078644 eV  (n_scf = 14, accepted)
ramp step   5: up U = 1.5000 eV  F+E_penalty+E_count = -141537.55448373 eV  (n_scf = 15, accepted)
ramp step   6: up U = 2.2500 eV  F+E_penalty+E_count = -141535.77764436 eV  (n_scf = 16, accepted)
ramp step   7: up U = 3.0000 eV  F+E_penalty+E_count = -141534.01874955 eV  (n_scf = 17, accepted)
ramp step   8: up U = 3.6100 eV  F+E_penalty+E_count = -141532.60018505 eV  (n_scf = 17, accepted)

The routes to the ground state at that U, polymorph S122. Each is named for its start, which the run is free to leave. The fillings tried have the nominal charge's count of electrons, or one within an electron of it. Where none of them beat the state that the search began with, an element's lowest filling is that state's
route                          E (eV)         gap (eV)  moments (μB)
lowest of all                  -141532.60057  1.29      F |m| 0.00 to 0.17 Ru +1.14,+1.58,-1.63
each element's lowest filling  -141532.60018  1.277     F |m| 0.00 to 0.17 Ru +1.14,+1.58,+1.63
Our code's search              -141532.60057  1.29      F |m| 0.00 to 0.17 Ru +1.14,+1.58,-1.63
U-ramping                      -141532.60019  1.277     F |m| 0.00 to 0.17 Ru +1.14,+1.58,+1.63

Unlike fillings after relaxation of the cell and atoms in r²SCAN+U+D4, polymorph S122. The spin orders are calculated on filling 1
state      atoms  volume (Å³ an atom)  space group  E (eV)         gap (eV)  moments (μB)
filling 1  56     15.06                P1           -141535.50298  1.701     F |m| 0.00 to 0.16 Ru +1.14,+1.58,+1.63
filling 2  56     15.059               P1           -141535.12433  1.965     F |m| 0.00 to 0.16 Ru +0.00,+1.58,+1.63

The same in HSE06+D4, polymorph S122
state      E (eV)         gap (eV)  moments (μB)
filling 1  -141352.53315  1.721     F |m| 0.00 to 0.18 Ru +1.13,+1.57,+1.63
filling 2  -141352.16443  2.027     F |m| 0.00 to 0.18 Ru +0.00,+1.57,+1.63

The primitive cell to which the supercells and wavevectors below refer, and its spins, polymorph S122
a =   7.7119   0.0045   0.0071  (Å; length 7.712)
b =  -1.4493   8.3652   0.0089  (Å; length 8.490)
c =  -1.9442  -0.9581  13.0685  (Å; length 13.247)
element  fractional position   moment (μB)
Ru       0.0337 0.9830 0.7773  +1.14
Ru       0.7434 0.4843 0.9405  +1.58
Ru       0.8766 0.0224 0.2639  +1.63

Collinear spin orders in r²SCAN+U, polymorph S122: the lowest 14 of 23, each against parallel spins in its own supercell (rows of the matrix on the primitive cell)
supercell    spins   above parallel (meV a primitive cell)  gap (eV)
100/011/002  ududud  -0.435                                 1.72
100/020/001  uddduu  -0.428                                 1.72
101/010/002  uuuddd  -0.385                                 1.73
200/010/001  uudddu  -0.378                                 1.73
101/011/002  uudddu  -0.336                                 1.72
100/010/002  uddduu  -0.310                                 1.72
100/010/001  udu     -0.304                                 1.71
100/020/001  ududud  -0.278                                 1.72
100/010/001  uud     -0.265                                 1.72
100/010/002  uuuddd  -0.258                                 1.72
200/010/001  ududud  -0.185                                 1.73
101/010/002  uddduu  -0.176                                 1.73
101/011/002  uuuddd  -0.169                                 1.73
101/011/002  ududud  -0.123                                 1.72

The order that is called the lowest from here on, polymorph S122
ududud in 100/011/002

Heisenberg fit, E = −Σ J s·s′ over pairs of unit spins within 8.26 Å, polymorph S122: 23 orders, rms energy 0.242 meV, rms miss of an order that is left out 0.002 meV
pair   distance (Å)  pairs a cell  J (meV)  error (meV)
Ru–Ru  5.16–5.16     1             -0.105   0.000
Ru–Ru  5.62–5.62     1             0.045    0.000
Ru–Ru  5.97–5.97     1             -0.103   0.000
Ru–Ru  6.03–6.03     1             -0.027   0.000
Ru–Ru  6.37–6.37     1             0.044    0.000
Ru–Ru  6.73–6.73     1             0.002    0.000
Ru–Ru  6.77–6.77     1             -0.004   0.000
Ru–Ru  7.60–7.60     1             -0.006   0.000
Ru–Ru  7.71–7.71     3             0.000    0.000

Our DFT code, HSE06, polymorph S122, the lowest order, run in supercell 100/011/002
Crystal: 112 atoms, lattice volume = 1686.683 Å³
Magnetization: 0.0000 μB (494.0000 up, 494.0000 down)
Absolute magnetization: 16.9020 μB (∫|ρ↑−ρ↓|, with the PAW one-centre terms)
E sigma→0 (E₀):  -282693.490499 eV

Our DFT code, HSE06, polymorph S122, a rival (udu in 100/010/001), run in supercell 100/011/002
Crystal: 112 atoms, lattice volume = 1686.683 Å³
Magnetization: 4.0000 μB (496.0000 up, 492.0000 down)
Absolute magnetization: 16.9072 μB (∫|ρ↑−ρ↓|, with the PAW one-centre terms)
E sigma→0 (E₀):  -282693.490211 eV

That rival above the lowest order, polymorph S122. It is the closest among the orders that fit one supercell with the lowest, kept their moments before the hybrid and differ from it in the fitted pairs' alignments. The hybrid's difference is rounded to a hundredth of a meV
functional  meV a primitive cell
r²SCAN+U    0.131
HSE06       0.140
other orders that lie below that rival in r²SCAN+U and weren't run in HSE06: 5, the nearest within 0.008 meV of the lowest

Classical Monte Carlo on the fitted couplings, without anisotropy, polymorph S122. The order parameter m is the root of the spins' share in their strongest wavevector, and the other columns are the largest cell's. χ is from the net moment's mean square with nothing subtracted, so in a cell with a net moment it grows with the cell
T (K)   m, 432 spins  m, 1440 spins  m, 4032 spins  C (k_B a spin)  χ (μB/T a spin)  net moment / saturation  wavevector
0.0853  0.821         0.809          0.807          0.92            0.467            0.004                    0 0.5 0.5
0.113   0.776         0.762          0.759          1.25            0.484            0.005                    0 0.5 0.5
0.15    0.699         0.679          0.679          0.98            0.453            0.005                    0 0.5 0.5
0.199   0.614         0.594          0.569          1.13            0.414            0.006                    0 0.5 0.5
0.265   0.448         0.384          0.308          1.05            0.426            0.007                    0 0.5 0.5
0.351   0.287         0.182          0.123          0.83            0.399            0.008                    0 0.5 0.375
0.466   0.220         0.135          0.089          0.69            0.34             0.008                    0 0.5 0.375
0.619   0.191         0.117          0.076          0.58            0.38             0.010                    0.071 0.417 0.5

Peaks in that Monte Carlo, polymorph S122
spins  peak of m's variance (K)  maximum of smoothed C (K)  its height (k_B a spin)
432    0.25                      0.265                      1.18
1440   0.27                      0.284                      1.31
4032   0.27                      0.186                      1.11
peak of m's variance for 8 sets of couplings drawn from the fit's errors, each cooled through half as many temperatures, 432 spins (K): 0.29, 0.29, 0.28, 0.25, 0.23, 0.23, 0.29, 0.27
their standard deviation (K): 0.03
m at the lowest temperature (0.0256 K), from the smallest cell to the largest: 0.938, 0.936, 0.933
the largest cell's strongest wavevector at the 34 temperatures below the peak: 0 0.5 0.5 at 34
its highest m there: 0.933

The lowest order after its own relaxation in r²SCAN+U+D4, polymorph S122. A supercell has its own k-mesh, so this energy doesn't compare with the primitive cell's
state         atoms  volume (Å³ an atom)  space group  E (eV)         gap (eV)  moments (μB)
lowest order  112    15.06                P1           -283071.00639  1.71      F |m| 0.00 to 0.16 Ru +1.14,-1.58,+1.63,-1.14,+1.58,-1.63



Our DFT code, the lowest of the runs with spin–orbit coupling, polymorph S122. Fully relativistic potentials give this energy a zero of its own.
r²SCAN+U gives a shell that isn't half full too little orbital moment, in an f shell by several times, so its orbital and total moments here are unreliable
Magnetization: |M| = 0.0000 μB,  M = (-0.0000, -0.0000, +0.0000) μB
E sigma→0 (E₀):  -282637.156144 eV
--- Hubbard shell moments (per corrected site; Tr N in electrons; μ in μ_B) ---
  shell 0 (Ru): Tr N=5.7609  μ_S=(+0.9877, +0.4931, +1.1673)  μ_L=(+0.0283, +0.0099, +0.0295)  μ=(+1.0161, +0.5030, +1.1968)
  shell 1 (Ru): Tr N=5.5134  μ_S=(-1.3200, -0.6586, -1.5592)  μ_L=(+0.0175, +0.0092, +0.0214)  μ=(-1.3025, -0.6494, -1.5377)
  shell 2 (Ru): Tr N=5.4958  μ_S=(+1.3393, +0.6682, +1.5819)  μ_L=(-0.0168, -0.0091, -0.0213)  μ=(+1.3225, +0.6591, +1.5606)
  shell 3 (Ru): Tr N=5.7609  μ_S=(-0.9877, -0.4931, -1.1673)  μ_L=(-0.0283, -0.0099, -0.0295)  μ=(-1.0161, -0.5030, -1.1968)
  shell 4 (Ru): Tr N=5.5134  μ_S=(+1.3200, +0.6586, +1.5592)  μ_L=(-0.0175, -0.0092, -0.0214)  μ=(+1.3025, +0.6494, +1.5377)
  (the other shells' lines are left out)

Our DFT code, high-frequency dielectric tensor by linear response in HSE06, polymorph S122, and the hybrid's share of exact exchange
  2.387   -0.021    0.025
 -0.021    2.439    0.018
  0.025    0.018    2.435
3 / trace = 3 / 7.261 = 0.413
Our DFT code warned that the k-mesh looks too coarse for this response.

On the structure relaxed in r2SCAN+EpsX+D4, polymorph S122 (112 atoms, P1, 14.828 Å³ an atom). The gaps are between the points of a coarse k-mesh, and so are upper limits
method and order                E (eV)         gap (eV)  net moment (μB)  moments (μB)
r2SCAN+EpsX+D4, lowest order    -282950.87253  4.955     0.0              F |m| 0.00 to 0.16 Ru +1.15,-1.63,+1.68,-1.15,+1.63,-1.68
r2SCAN+EpsX+D4, parallel spins  -282950.87239  4.954     16.0             F |m| 0.00 to 0.16 Ru +1.15,+1.63,+1.68,+1.15,+1.63,+1.68
HSE06+D4, lowest order          -282704.52325  1.811     0.0              F |m| 0.00 to 0.18 Ru +1.09,-1.52,+1.57,-1.09,+1.52,-1.57

The lowest order's own cell after that relaxation, and its moments over 0.3 μB, polymorph S122
a =   7.7225   0.0288  -0.0054  (Å; length 7.723)
b =  -3.3957   7.3451  12.9285  (Å; length 15.252)
c =  -0.5460  -9.2850  12.9202  (Å; length 15.920)
element  fractional position   moment (μB)
Ru       0.0358 0.8817 0.8956  +1.15
Ru       0.7401 0.7116 0.2297  -1.63
Ru       0.8734 0.1404 0.1230  +1.69
Ru       0.0358 0.3817 0.3956  -1.15
Ru       0.7401 0.2116 0.7297  +1.63
Ru       0.8734 0.6404 0.6230  -1.69

### Limits

An order is the lowest only among the collinear ones that were tried, and on the one state of the open shells that they started from. Any temperature is for classical spins with fitted couplings. For an open f shell that isn't half filled, those leave out the shell's large anisotropy, and the temperature is no prediction.

## Thermal expansion and heat capacity of polymorph S122

The phonons here are calculated in the learned interatomic potential that was used for the structure search.

A harmonic crystal doesn't expand. A real one does because its frequencies change with strain, so that straining it can lower the phonons' free energy at the cost of some elastic energy. Two routes are taken. The first expands to first order about the static structure, which gives every direction. The second finds the least of the free energy over several volumes, which also gives the bulk modulus against temperature, but it keeps the static shape of the cell at each volume. Neither includes the change of frequency that the phonons' own amplitudes bring.

### Polymorph S122

The structure (P1, 56 atoms) was taken from DFT and relaxed again in the learned potential, since phonons need a structure at rest in the forces that are used. Its volume went from 14.645 to 14.958 Å³ per atom, a change of 2.1%, and the furthest that an atom moved within the cell was 0.194 Å. The conventional cell is then a = 7.736, b = 8.456 and c = 13.183 Å, with α = 92.7°, β = 98.5° and γ = 99.9°.

The force constants come from moving each of the 56 atoms of the primitive cell by ±0.02 Å along three axes, in a supercell of 448 atoms whose shortest repeat is 18.9 Å. On a mesh of 8×8×4 wave vectors, which avoids Γ, the frequencies reach 24.67 THz and average 8.75 THz. As interpolated, the lowest is imaginary, at 0.26i THz, and the 0.05% of the modes that are imaginary or under 0.1 THz are left out of every sum.

The softest interpolated modes were calculated again in supercells that hold their wave vectors, which are given in the conventional cell's reciprocal axes.

| q | Atoms in the supercell | Lowest mode as interpolated (THz) | Calculated directly (THz) |
| --- | --- | --- | --- |
| (−1/11, −2/11, −1/11) | 616 | 0.27i | 0.33 |
| (0, 0, 1/2) | 112 | 0.07i | 0.38 |
| (1/6, 1/6, 0) | 336 | 0.23i | 0.37 |

The mesh's modes are spread as follows, per atom of the crystal. Each mode is divided among the elements by their shares of its kinetic energy.

| Frequency (THz) | All | F | Ge | Ru | Hg | Pb |
| --- | --- | --- | --- | --- | --- | --- |
| 0.00 to 0.82 | 0.0652 | 0.0252 | 0.0039 | 0.0077 | 0.0134 | 0.0149 |
| 0.82 to 1.64 | 0.1879 | 0.0868 | 0.0118 | 0.0180 | 0.0251 | 0.0463 |
| 1.64 to 2.47 | 0.2386 | 0.1382 | 0.0159 | 0.0192 | 0.0205 | 0.0447 |
| 2.47 to 3.29 | 0.2164 | 0.1368 | 0.0101 | 0.0121 | 0.0210 | 0.0364 |
| 3.29 to 4.11 | 0.1787 | 0.1359 | 0.0055 | 0.0081 | 0.0117 | 0.0176 |
| 4.11 to 4.93 | 0.1756 | 0.1423 | 0.0080 | 0.0055 | 0.0060 | 0.0138 |
| 4.93 to 5.76 | 0.1537 | 0.1273 | 0.0077 | 0.0055 | 0.0032 | 0.0100 |
| 5.76 to 6.58 | 0.1759 | 0.1604 | 0.0043 | 0.0016 | 0.0023 | 0.0073 |
| 6.58 to 7.40 | 0.1564 | 0.1484 | 0.0018 | 0.0028 | 0.0007 | 0.0027 |
| 7.40 to 8.22 | 0.1366 | 0.1259 | 0.0023 | 0.0058 | 0.0008 | 0.0017 |
| 8.22 to 9.05 | 0.1875 | 0.1568 | 0.0081 | 0.0205 | 0.0008 | 0.0013 |
| 9.05 to 9.87 | 0.1253 | 0.1019 | 0.0163 | 0.0050 | 0.0003 | 0.0018 |
| 9.87 to 10.69 | 0.1085 | 0.0882 | 0.0157 | 0.0027 | 0.0005 | 0.0014 |
| 10.69 to 11.51 | 0.0714 | 0.0599 | 0.0088 | 0.0019 | 0.0003 | 0.0005 |
| 11.51 to 12.33 | 0.0357 | 0.0290 | 0.0053 | 0.0009 | 0.0001 | 0.0004 |
| 12.33 to 13.16 | 0.0112 | 0.0110 | 0.0000 | 0.0000 | 0.0000 | 0.0001 |
| 13.16 to 13.98 | 0.0469 | 0.0446 | 0.0002 | 0.0008 | 0.0000 | 0.0012 |
| 13.98 to 14.80 | 0.0566 | 0.0536 | 0.0016 | 0.0007 | 0.0000 | 0.0007 |
| 14.80 to 15.62 | 0.0802 | 0.0761 | 0.0006 | 0.0022 | 0.0000 | 0.0012 |
| 15.62 to 16.45 | 0.0730 | 0.0678 | 0.0005 | 0.0023 | 0.0000 | 0.0023 |
| 16.45 to 17.27 | 0.0596 | 0.0531 | 0.0012 | 0.0030 | 0.0000 | 0.0022 |
| 17.27 to 18.09 | 0.0735 | 0.0669 | 0.0013 | 0.0043 | 0.0000 | 0.0009 |
| 18.09 to 18.91 | 0.0801 | 0.0709 | 0.0034 | 0.0040 | 0.0000 | 0.0017 |
| 18.91 to 19.74 | 0.0532 | 0.0444 | 0.0054 | 0.0008 | 0.0000 | 0.0024 |
| 19.74 to 20.56 | 0.0654 | 0.0570 | 0.0068 | 0.0014 | 0.0000 | 0.0002 |
| 20.56 to 21.38 | 0.0513 | 0.0410 | 0.0018 | 0.0085 | 0.0000 | 0.0001 |
| 21.38 to 22.20 | 0.0633 | 0.0511 | 0.0007 | 0.0115 | 0.0000 | 0.0001 |
| 22.20 to 23.02 | 0.0536 | 0.0433 | 0.0065 | 0.0037 | 0.0000 | 0.0000 |
| 23.85 to 24.67 | 0.0179 | 0.0129 | 0.0049 | 0.0001 | 0.0000 | 0.0000 |

#### Heat capacity and entropy

With x = hν/kT, a mode adds k·x²eˣ/(eˣ − 1)² to the heat capacity, k[x/(eˣ − 1) − ln(1 − e⁻ˣ)] to the entropy, and hν/2 + kT ln(1 − e⁻ˣ) to the free energy. These are averaged over the mesh, and given per atom. The mean square frequency is 116.86 THz², which corresponds to a Debye temperature of (h/k)·√(5⟨ν²⟩/3) = 670 K.

| T (K) | Free energy (meV) | Energy (meV) | Entropy (k) | Cv (k) | Cv (J/(g K)) |
| --- | --- | --- | --- | --- | --- |
| 0 | 54.26 | 54.26 | 0.0000 | 0.0000 | 0.0000 |
| 30 | 54.05 | 54.64 | 0.2245 | 0.3772 | 0.0679 |
| 40 | 53.81 | 55.03 | 0.3558 | 0.5421 | 0.0976 |
| 50 | 53.44 | 55.57 | 0.4937 | 0.6978 | 0.1256 |
| 75 | 52.00 | 57.46 | 0.8445 | 1.0465 | 0.1883 |
| 100 | 49.81 | 60.03 | 1.1866 | 1.3364 | 0.2405 |
| 125 | 46.90 | 63.18 | 1.5113 | 1.5750 | 0.2835 |
| 150 | 43.31 | 66.79 | 1.8165 | 1.7732 | 0.3191 |
| 200 | 34.26 | 75.13 | 2.3712 | 2.0801 | 0.3744 |
| 250 | 22.97 | 84.59 | 2.8602 | 2.2988 | 0.4137 |
| 300 | 9.69 | 94.85 | 3.2939 | 2.4553 | 0.4419 |
| 350 | −5.35 | 105.69 | 3.6814 | 2.5685 | 0.4623 |
| 400 | −21.97 | 116.94 | 4.0301 | 2.6518 | 0.4773 |
| 450 | −40.03 | 128.51 | 4.3462 | 2.7142 | 0.4885 |
| 500 | −59.39 | 140.31 | 4.6347 | 2.7618 | 0.4971 |
| 600 | −101.58 | 164.41 | 5.1446 | 2.8279 | 0.5090 |
| 700 | −147.85 | 188.98 | 5.5839 | 2.8702 | 0.5166 |
| 800 | −197.66 | 213.84 | 5.9691 | 2.8988 | 0.5217 |
| 900 | −250.60 | 238.91 | 6.3118 | 2.9189 | 0.5253 |
| 1000 | −306.34 | 264.13 | 6.6201 | 2.9335 | 0.5280 |

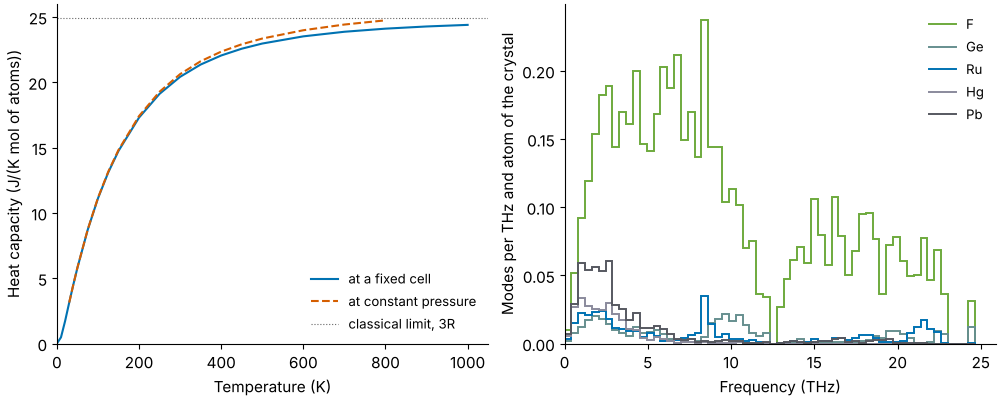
The lattice's heat capacity in S122 (left), and the density of the phonons from which it comes, divided among the elements by their shares of each mode's kinetic energy (right). The curve at constant pressure ends before the strain from warming passes 1.7% in the mean or 3% in one direction.

#### Stiffness

The cell was strained by ±0.6% in each of the six Voigt directions, with shears as engineering strains, and its atoms were relaxed each time. x, y and z are the Cartesian axes in which the conventional cell's unit vectors are a = (1.000, 0.000, 0.000), b = (−0.173, 0.985, 0.000), c = (−0.149, −0.074, 0.986). Stresses are in GPa, and positive in tension.

| Strain | xx | yy | zz | yz | xz | xy | Energy (meV/atom) | Largest shift (Å) |
| --- | --- | --- | --- | --- | --- | --- | --- | --- |
| +xx | 0.151 | 0.058 | 0.061 | 0.015 | 0.014 | −0.007 | 0.043 | 0.033 |
| −xx | −0.157 | −0.064 | −0.064 | −0.014 | −0.013 | 0.010 | 0.044 | 0.033 |
| +yy | 0.059 | 0.184 | 0.104 | 0.023 | 0.008 | −0.011 | 0.052 | 0.038 |
| −yy | −0.063 | −0.191 | −0.109 | −0.021 | −0.008 | 0.009 | 0.053 | 0.039 |
| +zz | 0.062 | 0.104 | 0.254 | 0.020 | 0.013 | −0.001 | 0.071 | 0.060 |
| −zz | −0.063 | −0.108 | −0.245 | −0.014 | −0.011 | 0.003 | 0.069 | 0.063 |
| +yz | 0.014 | 0.021 | 0.016 | 0.068 | 0.007 | 0.010 | 0.019 | 0.023 |
| −yz | −0.015 | −0.023 | −0.018 | −0.068 | −0.007 | −0.009 | 0.019 | 0.022 |
| +xz | 0.012 | 0.007 | 0.011 | 0.008 | 0.069 | 0.000 | 0.020 | 0.029 |
| −xz | −0.014 | −0.010 | −0.014 | −0.007 | −0.070 | 0.000 | 0.020 | 0.026 |
| +xy | −0.010 | −0.011 | −0.004 | 0.009 | −0.001 | 0.067 | 0.019 | 0.016 |
| −xy | 0.008 | 0.010 | 0.003 | −0.008 | 0.000 | −0.065 | 0.018 | 0.017 |

Each column of the stiffness is the difference between two such stresses over 0.012. So C₁₁ = (0.151 − (−0.157))/0.012 = 25.7 GPa. Making the matrix symmetric and giving it the relaxed structure's symmetry changes no entry by more than 0.2 GPa.

| C (GPa) | xx | yy | zz | yz | xz | xy |
| --- | --- | --- | --- | --- | --- | --- |
| xx | 25.7 | 10.2 | 10.4 | 2.4 | 2.2 | −1.4 |
| yy | 10.2 | 31.2 | 17.8 | 3.7 | 1.3 | −1.7 |
| zz | 10.4 | 17.8 | 41.5 | 2.8 | 2.0 | −0.5 |
| yz | 2.4 | 3.7 | 2.8 | 11.4 | 1.2 | 1.5 |
| xz | 2.2 | 1.3 | 2.0 | 1.2 | 11.6 | −0.1 |
| xy | −1.4 | −1.7 | −0.5 | 1.5 | −0.1 | 11.0 |

Its least eigenvalue is 8.7 GPa, so it resists every strain. Its inverse is the compliance S, and one over the sum of S's upper left nine entries is the static bulk modulus under even pressure, 16.9 GPa.

#### Grüneisen parameters

The force constants were calculated again in each of the twelve strained cells. A mode with eigenvector e and angular frequency ω then has γᵢ = −⟨e|∂D/∂εᵢ|e⟩/(2ω²) = −∂ln ω/∂εᵢ, where D is the dynamical matrix, and its volume parameter is the mean of γ along x, y and z. The optical modes at Γ are these. Modes within 0.005 THz share their mean. No separate long-range electric term is added to the phonons, so the splitting of longitudinal from transverse optical modes is missing at Γ and rough near it.

| Mode | THz | Mostly | γ xx | γ yy | γ zz | γ volume |
| --- | --- | --- | --- | --- | --- | --- |
| 4 | 0.72 | F 48% | −1.17 | −1.35 | 1.71 | −0.27 |
| 5 | 0.85 | Hg 46% | −0.68 | 0.50 | −1.12 | −0.43 |
| 6 | 0.94 | F 41% | 0.91 | 0.39 | 1.43 | 0.91 |
| 7 | 1.05 | F 42% | −1.13 | 0.82 | −0.76 | −0.36 |
| 8 | 1.15 | F 44% | 1.29 | 0.31 | 1.44 | 1.01 |
| 9 | 1.22 | F 40% | 0.47 | 0.02 | −1.47 | −0.33 |
| 10 | 1.27 | F 38% | −0.03 | 0.05 | 1.53 | 0.52 |
| 11 | 1.32 | F 54% | 0.53 | 1.84 | −1.68 | 0.23 |
| 12 | 1.40 | F 41% | 1.93 | 0.85 | 1.55 | 1.44 |
| 13 | 1.44 | F 47% | 0.65 | 1.07 | −0.20 | 0.51 |
| 14 | 1.51 | F 68% | 1.05 | 0.15 | 0.06 | 0.42 |
| 15 | 1.67 | F 55% | 1.78 | 1.30 | 0.39 | 1.16 |
| 16 | 1.74 | F 60% | 1.09 | 1.47 | −1.32 | 0.41 |
| 17 | 1.75 | F 55% | 0.71 | 1.10 | 1.05 | 0.95 |
| 18 | 1.81 | F 52% | 1.24 | 0.39 | 1.52 | 1.05 |
| 19 | 1.86 | F 61% | 0.69 | 0.11 | −0.07 | 0.24 |
| 20 | 1.91 | F 71% | 1.09 | 1.08 | −0.33 | 0.61 |
| 21 | 2.02 | F 57% | 1.38 | 1.25 | 1.41 | 1.35 |
| 22 | 2.10 | F 50% | 0.94 | 0.92 | 0.51 | 0.79 |
| 23 | 2.26 | F 71% | 1.24 | 1.11 | 1.32 | 1.22 |
| 24 | 2.28 | F 62% | 1.07 | 0.21 | −0.65 | 0.21 |
| 25 | 2.35 | F 66% | 0.94 | −0.07 | −0.08 | 0.26 |
| 26 | 2.38 | F 69% | 0.51 | 0.68 | 0.00 | 0.40 |
| 27 | 2.41 | F 63% | 0.90 | 1.71 | 0.70 | 1.11 |
| 28 | 2.50 | F 56% | 0.75 | 1.21 | −0.18 | 0.60 |
| 29 | 2.51 | F 53% | 1.04 | 1.03 | 0.69 | 0.92 |
| 30 | 2.60 | F 66% | 1.54 | 1.85 | 1.19 | 1.53 |
| 31 | 2.65 | F 61% | 1.18 | 0.41 | 0.27 | 0.62 |
| 32 | 2.67 | F 50% | 0.90 | 0.75 | 1.73 | 1.13 |
| 33 | 2.69 | F 67% | 1.48 | 0.53 | 0.45 | 0.82 |
| 34 | 2.80 | F 47% | 0.57 | −0.08 | −0.26 | 0.08 |
| 35 | 2.83 | F 70% | 0.79 | −0.10 | −0.15 | 0.18 |
| 36 | 2.92 | F 70% | 1.04 | 0.80 | −0.32 | 0.51 |
| 37 | 3.03 | F 61% | 0.53 | 0.64 | 0.68 | 0.62 |
| 38 | 3.08 | F 71% | 0.80 | 0.68 | 1.19 | 0.89 |
| 39 | 3.25 | F 78% | 0.89 | 0.36 | 0.89 | 0.71 |
| 40 | 3.33 | F 71% | 0.01 | 0.02 | 0.74 | 0.26 |
| 41 | 3.38 | F 64% | 1.30 | 0.47 | −0.50 | 0.42 |
| 42 | 3.42 | F 72% | 0.18 | 0.77 | 1.05 | 0.66 |
| 43 | 3.53 | F 77% | 0.57 | 0.80 | 0.38 | 0.59 |
| 44 | 3.58 | F 64% | 0.56 | 0.91 | 0.91 | 0.79 |
| 45 | 3.62 | F 76% | 0.78 | 0.74 | 0.13 | 0.55 |
| 46 | 3.79 | F 82% | 1.26 | 0.92 | 1.36 | 1.18 |
| 47 | 3.81 | F 84% | 0.63 | 1.08 | 1.24 | 0.98 |
| 48 | 3.90 | F 77% | 0.68 | 0.73 | 0.18 | 0.53 |
| 49 | 3.92 | F 68% | 0.73 | 1.12 | 1.32 | 1.06 |
| 50 | 4.12 | F 78% | 0.83 | 0.66 | 0.39 | 0.63 |
| 51 | 4.16 | F 84% | 1.09 | 0.68 | 0.77 | 0.85 |
| 52 | 4.28 | F 80% | 0.45 | 0.44 | 0.49 | 0.46 |
| 53 | 4.28 | F 81% | 0.45 | 0.44 | 0.49 | 0.46 |
| 54 | 4.33 | F 79% | 0.71 | 0.95 | 1.40 | 1.02 |
| 55 | 4.43 | F 80% | 0.69 | 0.61 | 0.25 | 0.51 |
| 56 | 4.45 | F 74% | 0.64 | 1.16 | 0.13 | 0.64 |
| 57 | 4.58 | F 82% | 0.29 | 1.00 | 0.55 | 0.62 |
| 58 | 4.66 | F 85% | 0.21 | 0.45 | 0.46 | 0.38 |
| 59 | 4.82 | F 94% | 1.17 | 1.23 | 1.30 | 1.23 |
| 60 | 4.93 | F 81% | 0.18 | 0.62 | 0.88 | 0.56 |
| 61 | 5.07 | F 77% | −0.04 | 0.27 | 0.41 | 0.21 |
| 62 | 5.18 | F 85% | 0.27 | 0.49 | 0.74 | 0.50 |
| 63 | 5.23 | F 81% | 0.70 | 0.62 | 0.82 | 0.71 |
| 64 | 5.25 | F 88% | 0.20 | 0.81 | 0.58 | 0.53 |
| 65 | 5.43 | F 81% | 0.49 | 0.63 | 0.74 | 0.62 |
| 66 | 5.44 | F 85% | 0.58 | 0.19 | 0.47 | 0.41 |
| 67 | 5.54 | F 83% | 0.29 | 0.77 | 0.80 | 0.62 |
| 68 | 5.74 | F 82% | −0.10 | 0.57 | 0.54 | 0.34 |
| 69 | 5.79 | F 90% | 0.65 | 0.69 | 0.84 | 0.73 |
| 70 | 5.90 | F 87% | 0.24 | 0.32 | 0.69 | 0.42 |
| 71 | 5.94 | F 89% | 0.20 | 0.63 | 0.75 | 0.53 |
| 72 | 6.05 | F 91% | 0.38 | 0.27 | 0.72 | 0.46 |
| 73 | 6.10 | F 90% | 0.61 | 0.45 | 0.63 | 0.57 |
| 74 | 6.19 | F 93% | 0.73 | 0.63 | 0.46 | 0.61 |
| 75 | 6.23 | F 94% | 0.40 | 0.40 | 0.20 | 0.33 |
| 76 | 6.33 | F 94% | 0.45 | 0.36 | 0.46 | 0.42 |
| 77 | 6.47 | F 94% | 0.55 | 0.18 | 1.06 | 0.60 |
| 78 | 6.56 | F 93% | 0.42 | 0.33 | 0.37 | 0.37 |
| 79 | 6.72 | F 95% | 0.38 | 0.42 | 0.45 | 0.42 |
| 80 | 6.77 | F 95% | 0.17 | 0.44 | 0.42 | 0.34 |
| 81 | 6.78 | F 97% | 0.45 | 0.21 | 0.24 | 0.30 |
| 82 | 6.90 | F 96% | 0.43 | 0.55 | 0.10 | 0.36 |
| 83 | 6.92 | F 98% | 0.55 | 0.33 | 0.40 | 0.43 |
| 84 | 6.99 | F 92% | 0.46 | 0.23 | 0.24 | 0.31 |
| 85 | 7.05 | F 95% | 0.37 | 0.44 | 0.37 | 0.39 |
| 86 | 7.22 | F 97% | 0.55 | 0.31 | 0.55 | 0.47 |
| 87 | 7.36 | F 86% | 1.09 | −0.55 | 0.43 | 0.32 |
| 88 | 7.47 | F 96% | 0.42 | −0.03 | 0.40 | 0.26 |
| 89 | 7.48 | F 94% | 0.45 | 0.43 | 0.17 | 0.35 |
| 90 | 7.61 | F 89% | 0.41 | 0.11 | 0.47 | 0.33 |
| 91 | 7.81 | F 95% | 0.63 | 1.23 | 1.02 | 0.96 |
| 92 | 7.87 | F 96% | 0.41 | 0.63 | 0.35 | 0.46 |
| 93 | 8.05 | F 94% | 0.29 | 0.26 | 0.38 | 0.31 |
| 94 | 8.10 | F 89% | 0.12 | 0.15 | 0.41 | 0.23 |
| 95 | 8.20 | F 90% | 0.59 | 0.50 | 0.34 | 0.47 |
| 96 | 8.24 | F 86% | 0.22 | 0.15 | 0.17 | 0.18 |
| 97 | 8.31 | F 82% | 0.19 | 0.14 | 0.13 | 0.16 |
| 98 | 8.42 | F 87% | 0.93 | 0.56 | 0.33 | 0.61 |
| 99 | 8.48 | F 85% | 0.50 | 0.41 | 0.23 | 0.38 |
| 100 | 8.54 | F 82% | 0.19 | 0.13 | 0.02 | 0.11 |
| 101 | 8.61 | F 81% | 0.09 | 0.02 | 0.20 | 0.10 |
| 102 | 8.69 | F 75% | 0.24 | 0.11 | 0.24 | 0.20 |
| 103 | 8.77 | F 79% | 0.25 | 0.06 | 0.24 | 0.18 |
| 104 | 8.92 | F 92% | 0.12 | 0.32 | 0.21 | 0.22 |
| 105 | 8.96 | F 83% | 0.18 | 0.41 | 0.32 | 0.30 |
| 106 | 9.09 | F 82% | 0.20 | 0.24 | 0.47 | 0.30 |
| 107 | 9.20 | F 91% | 0.23 | 0.17 | 0.20 | 0.20 |
| 108 | 9.31 | F 84% | 0.14 | 0.65 | 0.46 | 0.41 |
| 109 | 9.44 | F 80% | 0.33 | 0.55 | 0.97 | 0.62 |
| 110 | 9.63 | F 83% | 0.42 | 0.50 | 0.11 | 0.35 |
| 111 | 9.74 | F 77% | −0.05 | 0.02 | −0.07 | −0.03 |
| 112 | 9.84 | F 66% | 0.18 | 0.01 | 0.37 | 0.19 |
| 113 | 10.08 | F 72% | 0.28 | 0.13 | 0.58 | 0.33 |
| 114 | 10.16 | F 87% | 0.49 | 0.43 | 0.97 | 0.63 |
| 115 | 10.19 | F 91% | 0.11 | 0.32 | 1.00 | 0.48 |
| 116 | 10.30 | F 81% | 0.25 | 0.43 | 1.12 | 0.60 |
| 117 | 10.40 | F 76% | 0.56 | 0.26 | 0.42 | 0.41 |
| 118 | 10.58 | F 76% | 0.13 | 0.66 | 1.01 | 0.60 |
| 119 | 10.78 | F 77% | 0.25 | 0.23 | 0.73 | 0.40 |
| 120 | 10.86 | F 87% | 0.71 | 0.22 | 0.16 | 0.36 |
| 121 | 11.23 | F 95% | 0.46 | 0.14 | 0.72 | 0.44 |
| 122 | 11.37 | F 80% | 0.20 | 0.23 | 0.31 | 0.24 |
| 123 | 11.77 | F 82% | −0.04 | 0.20 | 0.23 | 0.13 |
| 124 | 11.99 | F 79% | 0.27 | 0.24 | 0.54 | 0.35 |
| 125 | 13.12 | F 98% | 0.29 | 0.63 | 0.40 | 0.44 |
| 126 | 13.58 | F 95% | 0.00 | 0.25 | −0.01 | 0.08 |
| 127 | 13.81 | F 94% | 0.65 | 0.67 | 1.09 | 0.80 |
| 128 | 14.26 | F 93% | 0.10 | 0.12 | 0.62 | 0.28 |
| 129 | 14.31 | F 94% | −0.05 | 0.29 | 0.40 | 0.22 |
| 130 | 14.63 | F 96% | 0.13 | 0.26 | 0.56 | 0.31 |
| 131 | 14.90 | F 96% | 0.29 | 0.23 | 0.29 | 0.27 |
| 132 | 14.99 | F 91% | 0.49 | 0.47 | 0.98 | 0.64 |
| 133 | 15.07 | F 97% | 0.31 | 0.34 | 0.53 | 0.40 |
| 134 | 15.41 | F 97% | 0.17 | 0.30 | 0.32 | 0.26 |
| 135 | 15.56 | F 94% | 0.32 | 0.40 | 0.32 | 0.35 |
| 136 | 15.66 | F 93% | 0.39 | 0.34 | 0.74 | 0.49 |
| 137 | 16.04 | F 89% | 0.04 | 0.42 | 0.19 | 0.22 |
| 138 | 16.16 | F 94% | 0.27 | 0.33 | 0.84 | 0.48 |
| 139 | 16.21 | F 93% | 0.28 | 0.32 | 0.78 | 0.46 |
| 140 | 16.45 | F 87% | 0.08 | 0.10 | −0.08 | 0.03 |
| 141 | 16.79 | F 89% | 0.18 | 0.22 | 0.30 | 0.23 |
| 142 | 16.84 | F 91% | 0.16 | 0.20 | 0.34 | 0.23 |
| 143 | 17.27 | F 90% | 0.20 | 0.27 | 0.32 | 0.26 |
| 144 | 17.68 | F 90% | 0.07 | 0.14 | 0.22 | 0.14 |
| 145 | 17.76 | F 88% | 0.25 | 0.25 | 0.33 | 0.28 |
| 146 | 17.78 | F 95% | 0.04 | 0.19 | 0.09 | 0.11 |
| 147 | 18.05 | F 90% | 0.03 | 0.09 | 0.13 | 0.08 |
| 148 | 18.22 | F 92% | 0.15 | 0.22 | 0.27 | 0.22 |
| 149 | 18.44 | F 90% | 0.09 | 0.15 | 0.11 | 0.11 |
| 150 | 18.71 | F 89% | 0.10 | 0.15 | 0.18 | 0.14 |
| 151 | 18.80 | F 72% | 0.36 | 0.38 | 0.19 | 0.31 |
| 152 | 19.12 | F 88% | 0.17 | 0.19 | 0.19 | 0.18 |
| 153 | 19.38 | F 86% | 0.02 | 0.13 | −0.13 | 0.01 |
| 154 | 19.73 | F 85% | 0.09 | 0.27 | 0.21 | 0.19 |
| 155 | 19.80 | F 86% | 0.09 | 0.13 | 0.24 | 0.15 |
| 156 | 19.92 | F 88% | 0.02 | 0.27 | −0.06 | 0.08 |
| 157 | 20.44 | F 82% | −0.14 | 0.23 | −0.31 | −0.07 |
| 158 | 20.49 | F 90% | 0.01 | −0.10 | 0.16 | 0.02 |
| 159 | 20.79 | F 79% | −0.09 | 0.19 | −0.40 | −0.10 |
| 160 | 21.21 | F 80% | 0.08 | 0.02 | 0.16 | 0.09 |
| 161 | 21.44 | F 82% | 0.04 | 0.06 | 0.04 | 0.05 |
| 162 | 21.51 | F 81% | 0.06 | 0.04 | 0.15 | 0.09 |
| 163 | 21.75 | F 78% | 0.07 | 0.06 | 0.10 | 0.08 |
| 164 | 21.83 | F 82% | −0.02 | 0.03 | 0.18 | 0.06 |
| 165 | 22.26 | F 79% | 0.37 | −0.06 | 0.41 | 0.24 |
| 166 | 22.51 | F 81% | 0.05 | 0.10 | 0.29 | 0.15 |
| 167 | 22.74 | F 84% | 0.09 | −0.01 | 0.08 | 0.05 |
| 168 | 24.61 | F 72% | 0.11 | 0.11 | 0.04 | 0.09 |

Over the whole mesh, with the branches numbered by frequency at each wave vector:

| Branch | Range (THz) | Mean γ | Its standard deviation | Heat capacity at 300 K (k) | Mostly |
| --- | --- | --- | --- | --- | --- |
| 1 | 0.26i to 0.61 | −3.30 | 7.00 | 0.922 | F 36% |
| 2 | 0.18 to 0.71 | −0.30 | 1.22 | 0.999 | F 38% |
| 3 | 0.29 to 0.84 | 0.11 | 1.26 | 0.999 | F 41% |
| 4 | 0.64 to 0.91 | 0.16 | 0.82 | 0.999 | F 42% |
| 5 | 0.76 to 0.99 | 0.56 | 0.60 | 0.998 | F 41% |
| 6 | 0.91 to 1.08 | 0.48 | 0.67 | 0.998 | F 41% |
| 7 | 1.00 to 1.16 | 0.48 | 0.49 | 0.998 | F 42% |
| 8 | 1.07 to 1.22 | 0.63 | 0.45 | 0.997 | F 43% |
| 9 | 1.15 to 1.29 | 0.48 | 0.46 | 0.997 | F 44% |
| 10 | 1.21 to 1.36 | 0.35 | 0.40 | 0.996 | F 46% |
| 11 | 1.30 to 1.45 | 0.46 | 0.42 | 0.996 | F 48% |
| 12 | 1.37 to 1.51 | 0.58 | 0.38 | 0.996 | F 49% |
| 13 | 1.42 to 1.60 | 0.72 | 0.45 | 0.995 | F 52% |
| 14 | 1.52 to 1.64 | 0.89 | 0.35 | 0.995 | F 54% |
| 15 | 1.62 to 1.72 | 0.84 | 0.33 | 0.994 | F 55% |
| 16 | 1.67 to 1.77 | 0.73 | 0.30 | 0.994 | F 56% |
| 17 | 1.73 to 1.84 | 0.73 | 0.27 | 0.993 | F 57% |
| 18 | 1.78 to 1.92 | 0.76 | 0.33 | 0.993 | F 57% |
| 19 | 1.85 to 1.99 | 0.77 | 0.39 | 0.992 | F 53% |
| 20 | 1.90 to 2.06 | 0.99 | 0.39 | 0.992 | F 55% |
| 21 | 1.99 to 2.10 | 0.84 | 0.33 | 0.991 | F 54% |
| 22 | 2.07 to 2.16 | 0.77 | 0.29 | 0.991 | F 54% |
| 23 | 2.13 to 2.25 | 0.79 | 0.28 | 0.990 | F 59% |
| 24 | 2.20 to 2.32 | 0.71 | 0.28 | 0.989 | F 60% |
| 25 | 2.27 to 2.37 | 0.67 | 0.26 | 0.989 | F 63% |
| 26 | 2.33 to 2.41 | 0.70 | 0.30 | 0.988 | F 65% |
| 27 | 2.39 to 2.46 | 0.69 | 0.29 | 0.988 | F 63% |
| 28 | 2.42 to 2.51 | 0.80 | 0.28 | 0.987 | F 63% |
| 29 | 2.47 to 2.56 | 0.80 | 0.23 | 0.987 | F 62% |
| 30 | 2.51 to 2.61 | 0.92 | 0.25 | 0.986 | F 63% |
| 31 | 2.55 to 2.64 | 0.81 | 0.20 | 0.986 | F 63% |
| 32 | 2.60 to 2.72 | 0.73 | 0.21 | 0.985 | F 58% |
| 33 | 2.65 to 2.80 | 0.75 | 0.20 | 0.984 | F 59% |
| 34 | 2.72 to 2.84 | 0.66 | 0.21 | 0.984 | F 56% |
| 35 | 2.77 to 2.91 | 0.55 | 0.25 | 0.983 | F 64% |
| 36 | 2.88 to 2.98 | 0.64 | 0.20 | 0.982 | F 66% |
| 37 | 2.96 to 3.07 | 0.69 | 0.21 | 0.981 | F 65% |
| 38 | 3.05 to 3.18 | 0.59 | 0.18 | 0.980 | F 68% |
| 39 | 3.16 to 3.29 | 0.61 | 0.18 | 0.978 | F 70% |
| 40 | 3.20 to 3.33 | 0.64 | 0.23 | 0.977 | F 66% |
| 41 | 3.29 to 3.42 | 0.50 | 0.21 | 0.976 | F 67% |
| 42 | 3.35 to 3.48 | 0.55 | 0.16 | 0.975 | F 73% |
| 43 | 3.44 to 3.55 | 0.69 | 0.19 | 0.974 | F 74% |
| 44 | 3.51 to 3.66 | 0.49 | 0.15 | 0.973 | F 78% |
| 45 | 3.60 to 3.70 | 0.56 | 0.15 | 0.972 | F 78% |
| 46 | 3.69 to 3.83 | 0.88 | 0.19 | 0.970 | F 81% |
| 47 | 3.78 to 3.90 | 0.87 | 0.18 | 0.969 | F 80% |
| 48 | 3.84 to 3.95 | 0.82 | 0.20 | 0.968 | F 78% |
| 49 | 3.93 to 4.04 | 0.59 | 0.19 | 0.967 | F 77% |
| 50 | 4.03 to 4.16 | 0.59 | 0.13 | 0.965 | F 78% |
| 51 | 4.15 to 4.24 | 0.61 | 0.14 | 0.963 | F 80% |
| 52 | 4.19 to 4.30 | 0.62 | 0.14 | 0.962 | F 80% |
| 53 | 4.27 to 4.36 | 0.67 | 0.13 | 0.961 | F 79% |
| 54 | 4.34 to 4.46 | 0.69 | 0.21 | 0.960 | F 79% |
| 55 | 4.43 to 4.52 | 0.71 | 0.20 | 0.958 | F 78% |
| 56 | 4.45 to 4.58 | 0.75 | 0.18 | 0.958 | F 78% |
| 57 | 4.58 to 4.66 | 0.63 | 0.10 | 0.956 | F 82% |
| 58 | 4.66 to 4.76 | 0.50 | 0.08 | 0.954 | F 82% |
| 59 | 4.80 to 4.88 | 0.96 | 0.16 | 0.952 | F 90% |
| 60 | 4.85 to 5.02 | 0.49 | 0.17 | 0.950 | F 85% |
| 61 | 5.03 to 5.14 | 0.47 | 0.10 | 0.947 | F 80% |
| 62 | 5.12 to 5.24 | 0.59 | 0.13 | 0.945 | F 84% |
| 63 | 5.22 to 5.32 | 0.58 | 0.11 | 0.943 | F 82% |
| 64 | 5.26 to 5.40 | 0.54 | 0.12 | 0.941 | F 80% |
| 65 | 5.36 to 5.46 | 0.58 | 0.12 | 0.940 | F 82% |
| 66 | 5.44 to 5.54 | 0.57 | 0.09 | 0.938 | F 82% |
| 67 | 5.53 to 5.63 | 0.47 | 0.10 | 0.936 | F 86% |
| 68 | 5.61 to 5.75 | 0.43 | 0.08 | 0.934 | F 85% |
| 69 | 5.71 to 5.84 | 0.48 | 0.09 | 0.932 | F 87% |
| 70 | 5.83 to 5.94 | 0.54 | 0.07 | 0.929 | F 89% |
| 71 | 5.91 to 6.03 | 0.52 | 0.07 | 0.927 | F 89% |
| 72 | 6.00 to 6.08 | 0.50 | 0.10 | 0.926 | F 89% |
| 73 | 6.08 to 6.16 | 0.54 | 0.09 | 0.924 | F 91% |
| 74 | 6.14 to 6.21 | 0.49 | 0.07 | 0.922 | F 92% |
| 75 | 6.19 to 6.26 | 0.40 | 0.08 | 0.921 | F 94% |
| 76 | 6.33 to 6.41 | 0.58 | 0.10 | 0.918 | F 92% |
| 77 | 6.44 to 6.53 | 0.48 | 0.10 | 0.915 | F 94% |
| 78 | 6.52 to 6.57 | 0.52 | 0.11 | 0.913 | F 93% |
| 79 | 6.68 to 6.74 | 0.48 | 0.10 | 0.909 | F 96% |
| 80 | 6.75 to 6.80 | 0.35 | 0.10 | 0.908 | F 95% |
| 81 | 6.78 to 6.89 | 0.20 | 0.05 | 0.906 | F 95% |
| 82 | 6.89 to 6.94 | 0.36 | 0.08 | 0.904 | F 96% |
| 83 | 6.91 to 6.97 | 0.36 | 0.08 | 0.903 | F 96% |
| 84 | 6.98 to 7.03 | 0.37 | 0.05 | 0.902 | F 94% |
| 85 | 7.02 to 7.08 | 0.43 | 0.04 | 0.900 | F 95% |
| 86 | 7.19 to 7.24 | 0.33 | 0.05 | 0.896 | F 97% |
| 87 | 7.30 to 7.44 | 0.34 | 0.04 | 0.892 | F 88% |
| 88 | 7.44 to 7.48 | 0.31 | 0.04 | 0.889 | F 96% |
| 89 | 7.46 to 7.53 | 0.26 | 0.06 | 0.888 | F 94% |
| 90 | 7.60 to 7.65 | 0.40 | 0.05 | 0.885 | F 88% |
| 91 | 7.71 to 7.80 | 1.06 | 0.09 | 0.881 | F 91% |
| 92 | 7.87 to 7.92 | 0.37 | 0.07 | 0.877 | F 97% |
| 93 | 8.00 to 8.05 | 0.21 | 0.03 | 0.873 | F 93% |
| 94 | 8.05 to 8.10 | 0.23 | 0.03 | 0.872 | F 89% |
| 95 | 8.18 to 8.26 | 0.29 | 0.12 | 0.867 | F 86% |
| 96 | 8.24 to 8.30 | 0.23 | 0.06 | 0.866 | F 85% |
| 97 | 8.30 to 8.33 | 0.18 | 0.04 | 0.865 | F 85% |
| 98 | 8.38 to 8.44 | 0.49 | 0.24 | 0.862 | F 86% |
| 99 | 8.44 to 8.54 | 0.53 | 0.25 | 0.860 | F 86% |
| 100 | 8.53 to 8.58 | 0.19 | 0.15 | 0.857 | F 82% |
| 101 | 8.58 to 8.64 | 0.14 | 0.04 | 0.856 | F 83% |
| 102 | 8.69 to 8.73 | 0.18 | 0.01 | 0.853 | F 76% |
| 103 | 8.73 to 8.81 | 0.23 | 0.03 | 0.851 | F 80% |
| 104 | 8.89 to 8.95 | 0.24 | 0.02 | 0.846 | F 89% |
| 105 | 8.94 to 9.06 | 0.32 | 0.01 | 0.844 | F 84% |
| 106 | 9.05 to 9.16 | 0.34 | 0.02 | 0.841 | F 83% |
| 107 | 9.17 to 9.23 | 0.24 | 0.02 | 0.838 | F 92% |
| 108 | 9.24 to 9.33 | 0.41 | 0.03 | 0.835 | F 85% |
| 109 | 9.38 to 9.48 | 0.49 | 0.06 | 0.830 | F 80% |
| 110 | 9.61 to 9.69 | 0.32 | 0.03 | 0.823 | F 83% |
| 111 | 9.71 to 9.75 | 0.03 | 0.04 | 0.820 | F 76% |
| 112 | 9.76 to 9.88 | 0.15 | 0.02 | 0.817 | F 68% |
| 113 | 9.98 to 10.09 | 0.35 | 0.03 | 0.810 | F 75% |
| 114 | 10.14 to 10.19 | 0.56 | 0.04 | 0.806 | F 87% |
| 115 | 10.18 to 10.26 | 0.51 | 0.02 | 0.804 | F 90% |
| 116 | 10.27 to 10.42 | 0.56 | 0.10 | 0.800 | F 80% |
| 117 | 10.39 to 10.54 | 0.57 | 0.19 | 0.796 | F 78% |
| 118 | 10.57 to 10.65 | 0.63 | 0.07 | 0.791 | F 79% |
| 119 | 10.70 to 10.79 | 0.42 | 0.06 | 0.786 | F 76% |
| 120 | 10.85 to 10.90 | 0.32 | 0.02 | 0.782 | F 86% |
| 121 | 11.21 to 11.23 | 0.45 | 0.00 | 0.770 | F 95% |
| 122 | 11.35 to 11.38 | 0.22 | 0.02 | 0.765 | F 78% |
| 123 | 11.74 to 11.78 | 0.14 | 0.01 | 0.751 | F 83% |
| 124 | 11.98 to 12.04 | 0.33 | 0.01 | 0.742 | F 79% |
| 125 | 12.90 to 13.45 | 0.36 | 0.08 | 0.701 | F 98% |
| 126 | 13.53 to 13.58 | 0.30 | 0.11 | 0.685 | F 95% |
| 127 | 13.79 to 13.83 | 0.58 | 0.11 | 0.676 | F 94% |
| 128 | 13.93 to 14.26 | 0.37 | 0.10 | 0.665 | F 94% |
| 129 | 14.28 to 14.34 | 0.25 | 0.01 | 0.658 | F 93% |
| 130 | 14.60 to 14.70 | 0.34 | 0.03 | 0.645 | F 96% |
| 131 | 14.72 to 14.96 | 0.30 | 0.04 | 0.638 | F 96% |
| 132 | 14.81 to 15.02 | 0.42 | 0.06 | 0.635 | F 95% |
| 133 | 15.01 to 15.14 | 0.61 | 0.06 | 0.629 | F 94% |
| 134 | 15.30 to 15.44 | 0.26 | 0.01 | 0.619 | F 97% |
| 135 | 15.56 to 15.64 | 0.46 | 0.05 | 0.610 | F 93% |
| 136 | 15.64 to 15.78 | 0.40 | 0.04 | 0.606 | F 94% |
| 137 | 15.99 to 16.10 | 0.26 | 0.02 | 0.594 | F 91% |
| 138 | 16.09 to 16.19 | 0.40 | 0.07 | 0.590 | F 93% |
| 139 | 16.19 to 16.28 | 0.48 | 0.06 | 0.587 | F 93% |
| 140 | 16.47 to 16.70 | 0.10 | 0.06 | 0.573 | F 88% |
| 141 | 16.75 to 16.90 | 0.22 | 0.05 | 0.565 | F 90% |
| 142 | 16.80 to 16.95 | 0.20 | 0.03 | 0.563 | F 89% |
| 143 | 17.24 to 17.34 | 0.24 | 0.02 | 0.548 | F 92% |
| 144 | 17.48 to 17.72 | 0.16 | 0.03 | 0.537 | F 91% |
| 145 | 17.64 to 17.80 | 0.19 | 0.04 | 0.532 | F 90% |
| 146 | 17.76 to 17.93 | 0.16 | 0.05 | 0.529 | F 92% |
| 147 | 17.99 to 18.20 | 0.15 | 0.03 | 0.519 | F 91% |
| 148 | 18.18 to 18.33 | 0.17 | 0.02 | 0.514 | F 90% |
| 149 | 18.41 to 18.57 | 0.16 | 0.04 | 0.506 | F 90% |
| 150 | 18.52 to 18.71 | 0.17 | 0.04 | 0.501 | F 90% |
| 151 | 18.69 to 18.96 | 0.18 | 0.05 | 0.493 | F 83% |
| 152 | 18.86 to 19.33 | 0.12 | 0.08 | 0.481 | F 83% |
| 153 | 19.35 to 19.62 | 0.07 | 0.06 | 0.473 | F 82% |
| 154 | 19.58 to 19.76 | 0.16 | 0.02 | 0.465 | F 86% |
| 155 | 19.78 to 19.98 | 0.17 | 0.04 | 0.457 | F 92% |
| 156 | 19.92 to 20.16 | 0.08 | 0.04 | 0.452 | F 83% |
| 157 | 20.38 to 20.52 | 0.01 | 0.02 | 0.438 | F 86% |
| 158 | 20.50 to 20.63 | 0.02 | 0.02 | 0.435 | F 87% |
| 159 | 20.75 to 20.92 | −0.14 | 0.03 | 0.427 | F 78% |
| 160 | 21.20 to 21.33 | 0.06 | 0.04 | 0.413 | F 79% |
| 161 | 21.33 to 21.51 | 0.02 | 0.04 | 0.408 | F 80% |
| 162 | 21.44 to 21.63 | 0.12 | 0.02 | 0.404 | F 83% |
| 163 | 21.65 to 21.87 | 0.08 | 0.03 | 0.397 | F 80% |
| 164 | 21.83 to 22.00 | 0.09 | 0.03 | 0.391 | F 80% |
| 165 | 22.25 to 22.38 | 0.22 | 0.02 | 0.380 | F 79% |
| 166 | 22.43 to 22.62 | 0.17 | 0.01 | 0.374 | F 80% |
| 167 | 22.74 to 22.89 | 0.05 | 0.00 | 0.365 | F 83% |
| 168 | 24.61 to 24.67 | 0.09 | 0.00 | 0.314 | F 72% |

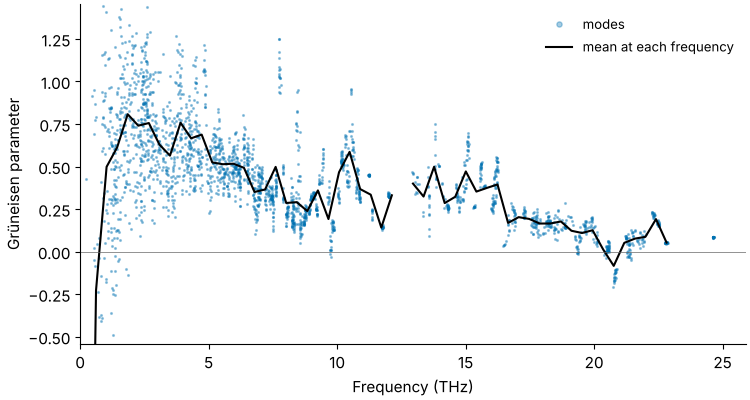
The volume Grüneisen parameters of 2,500 modes of S122 picked at random from the mesh, of which 37 lie outside the plot. A positive one softens as the crystal swells. Modes with a negative one hold 3.3% of the heat capacity at 300 K.

#### Expansion to first order

Warming at a fixed cell builds up a thermal pressure, positive in compression, whose slope with temperature is Σ c·γᵢ/V over the modes, where c is a mode's heat capacity. Letting the cell yield turns that into α = S·Σ c·γ/V. At 300 K, Cv = 2.4553 k per atom and V = 14.958 Å³ per atom, so Cv/V = 2.2663 MPa/K.

| Direction | γ, weighted by heat capacity | Thermal pressure's slope (MPa/K) | α (10⁻⁶/K) |
| --- | --- | --- | --- |
| xx | 0.493 | 1.117 | 35.18 |
| yy | 0.505 | 1.144 | 26.75 |
| zz | 0.347 | 0.786 | 0.54 |
| yz | −0.008 | −0.018 | −13.89 |
| xz | −0.068 | −0.155 | −21.74 |
| xy | −0.108 | −0.244 | −11.61 |

The first three add up to a volume coefficient of 62.5×10⁻⁶/K, and the shears are engineering strains. The tensor's principal values are −4.8, 27.7, 39.5×10⁻⁶/K. Zero-point motion alone swells the static cell by 0.96% in volume. The heat capacity at constant pressure adds T·V·α·C·α, which is 0.0250 k per atom at 300 K.

| T (K) | γ = αBV/Cv | α along a (10⁻⁶/K) | along b | along c | α volume | Volume over the static one (%) | Cp (J/(K mol of atoms)) |
| --- | --- | --- | --- | --- | --- | --- | --- |
| 30 | 0.641 | 9.92 | 12.10 | −5.71 | 13.18 | 0.975 | 3.139 |
| 40 | 0.660 | 13.92 | 14.92 | −5.34 | 19.51 | 0.991 | 4.512 |
| 50 | 0.656 | 17.13 | 17.16 | −4.67 | 24.96 | 1.013 | 5.810 |
| 75 | 0.619 | 22.82 | 21.02 | −2.73 | 35.34 | 1.090 | 8.722 |
| 100 | 0.584 | 26.50 | 23.37 | −0.96 | 42.54 | 1.187 | 11.150 |
| 125 | 0.556 | 29.00 | 24.92 | 0.54 | 47.75 | 1.301 | 13.151 |
| 150 | 0.534 | 30.77 | 26.02 | 1.77 | 51.65 | 1.425 | 14.820 |
| 200 | 0.502 | 33.03 | 27.48 | 3.56 | 56.96 | 1.698 | 17.414 |
| 250 | 0.481 | 34.35 | 28.38 | 4.73 | 60.29 | 1.992 | 19.276 |
| 300 | 0.466 | 35.18 | 28.98 | 5.52 | 62.47 | 2.299 | 20.622 |
| 350 | 0.456 | 35.74 | 29.38 | 6.05 | 63.96 | 2.615 | 21.608 |
| 400 | 0.449 | 36.12 | 29.67 | 6.44 | 65.01 | 2.938 | 22.344 |
| 450 | 0.444 | 36.40 | 29.89 | 6.72 | 65.77 | 3.265 | 22.906 |
| 500 | 0.440 | 36.61 | 30.05 | 6.92 | 66.34 | 3.595 | 23.345 |
| 600 | 0.435 | 36.88 | 30.26 | 7.21 | 67.12 | 4.263 | 23.980 |
| 700 | 0.432 | 37.06 | 30.40 | 7.39 | 67.61 | 4.936 | 24.417 |
| 800 | 0.430 | 37.17 | 30.49 | 7.50 | 67.93 | 5.614 | 24.739 |

Under 30 K the mesh is too coarse for the few modes that count. By 900 K the strain from warming has passed 1.7% in the mean or 3% in one direction, and a theory of first order gives no value.

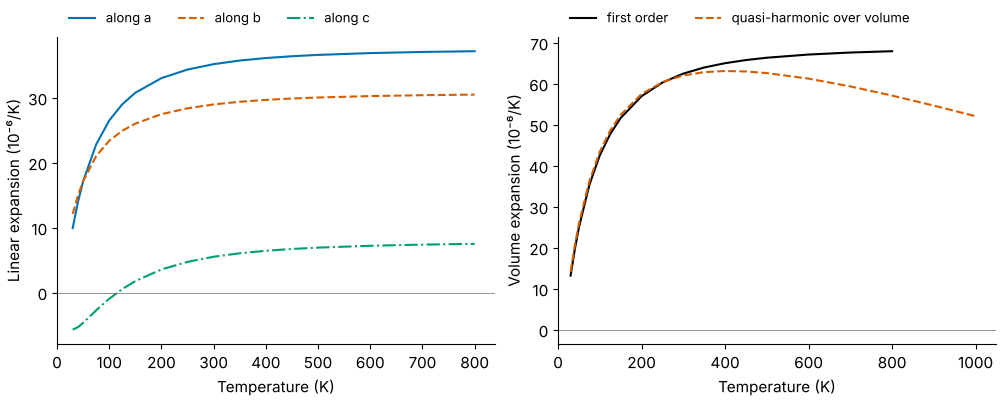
The coefficients of thermal expansion of S122, along the conventional cell's axes to first order (left) and of its volume (right). The first-order curves end before the strain from warming passes 1.7% in the mean or 3% in one direction. The quasi-harmonic curve ends where its least free energy leaves the volumes in the fit, or at 1,000 K.

#### The quasi-harmonic approximation over volume

At each of these volumes the cell's shape and the atoms were relaxed in the static potential, and the phonons were calculated again. Energies are in meV per atom, the static one being measured from the static minimum.

| Change (%) | Volume (Å³/atom) | Static energy | Static pressure (GPa) | Lowest mode (THz) | Mean (THz) | Phonons' free energy at 0 K | 300 K | 600 K | 900 K | In the fit |
| --- | --- | --- | --- | --- | --- | --- | --- | --- | --- | --- |
| −3.5 | 14.435 | 1.06 | 0.677 | 0.29i | 8.839 | 54.83 | 11.09 | −98.97 | −246.72 | yes |
| −2.0 | 14.659 | 0.34 | 0.370 | 0.29i | 8.796 | 54.57 | 10.41 | −100.23 | −248.59 | yes |
| −1.0 | 14.809 | 0.08 | 0.177 | 0.27i | 8.771 | 54.41 | 10.08 | −100.86 | −249.54 | yes |
| 0.0 | 14.958 | 0.00 | 0.000 | 0.26i | 8.746 | 54.26 | 9.69 | −101.59 | −250.61 | yes |
| 1.0 | 15.108 | 0.08 | −0.162 | 0.26i | 8.723 | 54.11 | 9.34 | −102.23 | −251.56 | yes |
| 2.0 | 15.257 | 0.30 | −0.312 | 0.25i | 8.700 | 53.97 | 9.00 | −102.86 | −252.50 | yes |
| 3.5 | 15.482 | 0.88 | −0.515 | 0.25i | 8.668 | 53.77 | 8.49 | −103.83 | −253.94 | yes |
| 5.0 | 15.706 | 1.73 | −0.696 | 0.24i | 8.639 | 53.59 | 8.02 | −104.70 | −255.21 | yes |
| 7.0 | 16.005 | 3.23 | −0.908 | 0.25i | 8.602 | 53.36 | 7.46 | −105.72 | −256.69 | yes |
| 9.5 | 16.379 | 5.62 | −1.124 | 0.34i | 8.560 | 53.10 | 6.73 | −107.05 | −258.63 | no |

Modes that are imaginary or under 0.1 THz are left out of the sums, and take their entropy with them. So the fit uses the longest run of volumes round the static one in which a real lowest mode keeps a third of its frequency, the share that is left out changes by under 0.05%, the cell relaxed, and the results lie on smooth curves.

The static energy is fitted by a third-order Birch–Murnaghan curve, which gives the calculated pressures within 0.01 GPa, and the phonons' free energy by a parabola, which misses it at 300 K by at most 0.045 meV per atom. Their sum F is least at the equilibrium volume. There B = V·∂²F/∂V², α = (∂s/∂V)/B with s the entropy, and Cp = Cv + T·V·B·α².

| T (K) | Volume (Å³/atom) | B (GPa) | α volume (10⁻⁶/K) | The same to first order | Cp (J/(K mol of atoms)) |
| --- | --- | --- | --- | --- | --- |
| 0 | 15.1013 | 16.5 | 0.0 | 0.0 | 0.000 |
| 50 | 15.1095 | 16.5 | 25.9 | 25.0 | 5.845 |
| 75 | 15.1213 | 16.4 | 36.2 | 35.3 | 8.757 |
| 100 | 15.1366 | 16.4 | 43.4 | 42.5 | 11.183 |
| 125 | 15.1543 | 16.3 | 48.6 | 47.8 | 13.182 |
| 150 | 15.1731 | 16.2 | 52.4 | 51.6 | 14.848 |
| 200 | 15.2152 | 16.1 | 57.5 | 57.0 | 17.434 |
| 250 | 15.2603 | 16.0 | 60.4 | 60.3 | 19.286 |
| 300 | 15.3070 | 15.9 | 62.0 | 62.5 | 20.620 |
| 350 | 15.3549 | 15.8 | 62.8 | 64.0 | 21.591 |
| 400 | 15.4032 | 15.7 | 63.1 | 65.0 | 22.311 |
| 450 | 15.4519 | 15.7 | 63.0 | 65.8 | 22.855 |
| 500 | 15.5006 | 15.6 | 62.6 | 66.3 | 23.274 |
| 600 | 15.5968 | 15.6 | 61.2 | 67.1 | 23.862 |
| 700 | 15.6914 | 15.6 | 59.3 | 67.6 | 24.244 |
| 800 | 15.7829 | 15.7 | 57.1 | 67.9 | 24.503 |
| 900 | 15.8717 | 15.8 | 54.7 | none | 24.684 |
| 1000 | 15.9565 | 15.9 | 52.1 | none | 24.813 |

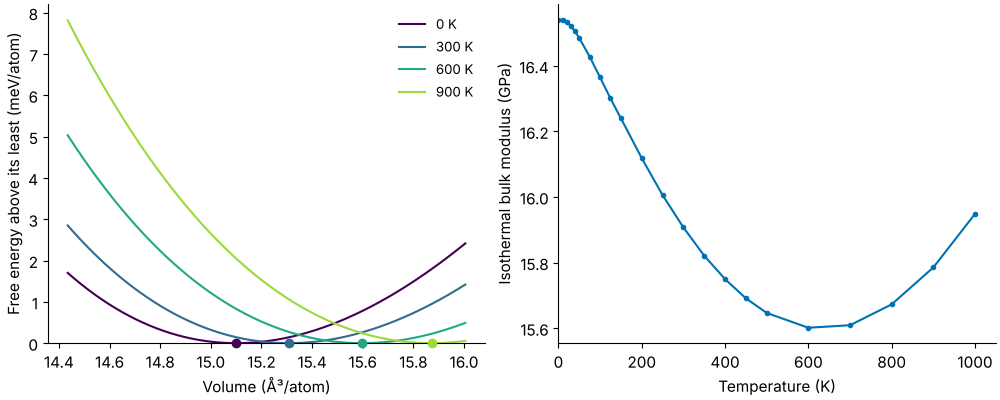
The fitted quasi-harmonic free energy of S122 against volume, each curve measured from its own lowest value, with a dot on each minimum that lies inside the range (left). The bulk modulus is the curvature at the minimum (right).

#### Error bars

The first-order calculation was repeated with a supercell of 224 atoms, a mesh of 6×6×4 and strains of ±1.0%. Its lowest mode is 0.38i THz. At 300 K the two runs give the following.

| Run | α along a (10⁻⁶/K) | along b | along c | α volume | γ = αBV/Cv | Static B (GPa) | Cp (J/(K mol of atoms)) | Entropy (J/(K mol of atoms)) |
| --- | --- | --- | --- | --- | --- | --- | --- | --- |
| Main | 35.18 | 28.98 | 5.52 | 62.47 | 0.47 | 16.92 | 20.62 | 27.39 |
| Repeated | 37.77 | 26.61 | 9.08 | 66.66 | 0.50 | 16.97 | 20.60 | 27.31 |

The fit over volume was repeated without an outer volume.

| Fit | B (GPa) | α volume (10⁻⁶/K) |
| --- | --- | --- |
| All volumes | 15.91 | 62.01 |
| Without the smallest | 15.65 | 62.68 |
| Without the largest | 15.86 | 62.66 |

| Value | Source | Arithmetic | Change |
| --- | --- | --- | --- |
| Volume expansion, first order (10⁻⁶/K) | supercell, mesh and strain | 66.66 − 62.47 | 4.19 |
| Volume expansion, first order (10⁻⁶/K) | the two theories | 62.01 − 62.47 | −0.46 |
| Volume expansion, quasi-harmonic over volume (10⁻⁶/K) | the two theories | 62.47 − 62.01 | 0.46 |
| Volume expansion, quasi-harmonic over volume (10⁻⁶/K) | the fit's range | 62.68 − 62.01 | 0.67 |
| Grüneisen parameter, αBV/Cv | supercell, mesh and strain | 0.50 − 0.47 | 0.03 |
| Grüneisen parameter, αBV/Cv | the two theories | −0.46 × 0.0075, which is BV/Cv in 10⁶ K | 0.00 |
| Cp (J/(K mol of atoms)) | supercell, mesh and strain | 20.60 − 20.62 | −0.02 |
| Cp (J/(K mol of atoms)) | the expansion's bar | 2 × 4.22/72.04 × 0.21, which is Cp − Cv; 72.04 is the sum of the principal expansions without their signs | 0.02 |
| Vibrational entropy (J/(K mol of atoms)) | supercell, mesh and strain | 27.31 − 27.39 | −0.08 |
| Static bulk modulus (GPa) | supercell, mesh and strain | 16.97 − 16.92 | 0.05 |
| Bulk modulus, quasi-harmonic over volume (GPa) | the fit's range | 15.65 − 15.91 | −0.26 |

A value's bar is the root of the sum of the squares of its changes, and at least one in the last place that is printed.

### The polymorph's values

| At 300 K | Value | Error bar | The bar covers |
| --- | --- | --- | --- |
| Volume expansion, first order (10⁻⁶/K) | 62.5 | ±4.2 | supercell, mesh and strain; the two theories |
| Volume expansion, quasi-harmonic over volume (10⁻⁶/K) | 62.0 | ±0.8 | the two theories; the fit's range |
| Grüneisen parameter, αBV/Cv | 0.47 | ±0.03 | supercell, mesh and strain; the two theories |
| Cp (J/(K mol of atoms)) | 20.62 | ±0.03 | supercell, mesh and strain; the expansion's bar |
| Vibrational entropy (J/(K mol of atoms)) | 27.39 | ±0.08 | supercell, mesh and strain |
| Static bulk modulus (GPa) | 16.9 | ±0.1 | supercell, mesh and strain |
| Bulk modulus, quasi-harmonic over volume (GPa) | 15.9 | ±0.3 | the fit's range |
| Cp (J/(g K)) | 0.446 | ±0.001 | supercell, mesh and strain; the expansion's bar |
| Debye temperature of the hot limit, from the mean square frequency (K) | 670 | not calculated | nothing |

The linear expansion of S122 at 300 K, to first order and in 10⁻⁶/K, is:

| Run | Along a | Along b | Along c | Least principal value | Middle | Greatest |
| --- | --- | --- | --- | --- | --- | --- |
| Main | 35.2 | 29.0 | 5.5 | −4.8 | 27.7 | 39.5 |
| Repeated with other settings | 37.8 | 26.6 | 9.1 | 0.9 | 23.9 | 41.9 |

As a test, six supercells were drawn from the harmonic phonons' own distribution of displacements, with zero-point motion. This is the rms force that the harmonic constants miss in them, as a share of the whole, at the first of 100, 300 and 600 K where it passes 40%. A large share need not shift an element's mean frequency much.

| T (K) | All atoms of S122 | F | Ge | Ru | Hg | Pb |
| --- | --- | --- | --- | --- | --- | --- |
| 300 | 37% | 41% | 34% | 27% | 41% | 35% |
| 600 | 54% | 58% | 42% | 38% | 76% | 51% |

No bar covers anharmonicity beyond the quasi-harmonic level or the functional's error. With the force constants interpolated between the supercell's own wave vectors, S122 has imaginary modes down to 0.27i THz, which are left out of any sum that meets them. At q = (−1/11, −2/11, −1/11) in the conventional cell's reciprocal axes, interpolation gives 0.27i THz, and a supercell that holds that wave vector gives 0.33 THz. So that mode is an artefact of the interpolation. The potential has no spins, so magnetic order, its heat capacity and its coupling to the lattice are left out. In S122 54% of the rms force at 600 K isn't harmonic, so its values at that temperature and above are rough. For F in S122 41% of the rms force isn't harmonic at 300 K, so that element's motion is rough from there. No separate long-range electric term is added to the phonons, so the splitting of longitudinal from transverse optical modes is missing at Γ and rough near it. Values above room temperature assume that the phase survives.

